# Simulated properties of CaSm5Po4P3, polymorph S90

The nominal charges in CaSm5Po4P3 are Ca +2, Sm +3, Po -2 and P -3. A structure search gave the polymorphs and their orderings their names. PET-MAD and PET-OMat are open learned potentials, and are named wherever they're used. Our DFT code, like VASP, is a plane-wave DFT code. These logs supplement a report on the compound, whose other calculations supply the inputs that aren't derived here.

S90, an ordered state, as partly relaxed in r²SCAN+rVV10 with no U, in fractional coordinates:
P1; a 4.242, b 14.672, c 26.535, α 100.4, β 90.0, γ 90.1
Ca 0.009 0.825 0.935
Ca 0.509 0.576 0.934
Ca 0.008 0.326 0.935
Ca 0.508 0.076 0.935
Sm 0.512 0.430 0.517
Sm 0.507 0.338 0.221
Sm 0.008 0.199 0.056
Sm 0.510 0.705 0.815
Sm 0.507 0.376 0.353
Sm 0.002 0.393 0.654
Sm 0.007 0.588 0.222
Sm 0.508 0.449 0.056
Sm 0.007 0.452 0.814
Sm 0.006 0.628 0.352
Sm 0.004 0.855 0.511
Sm 0.507 0.837 0.223
Sm 0.009 0.699 0.056
Sm 0.506 0.206 0.816
Sm 0.510 0.882 0.355
Sm 0.012 0.904 0.658
Sm 0.008 0.088 0.222
Sm 0.508 0.949 0.056
Sm 0.008 0.951 0.816
Sm 0.004 0.131 0.355
Po 0.508 0.143 0.142
Po 0.011 0.757 0.732
Po 0.507 0.237 0.430
Po 0.009 0.489 0.430
Po 0.009 0.394 0.142
Po 0.504 0.514 0.730
Po 0.502 0.274 0.584
Po 0.021 0.546 0.585
Po 0.512 0.644 0.142
Po 0.004 0.254 0.733
Po 0.506 0.735 0.430
Po 0.014 0.992 0.430
Po 0.007 0.894 0.142
Po 0.511 0.016 0.732
Po 0.499 0.779 0.584
Po 0.012 0.045 0.582
P 0.508 0.889 0.872
P 0.508 0.266 0.005
P 0.007 0.275 0.284
P 0.009 0.638 0.870
P 0.008 0.016 0.005
P 0.507 0.525 0.285
P 0.508 0.390 0.872
P 0.509 0.765 0.005
P 0.008 0.774 0.285
P 0.007 0.138 0.871
P 0.009 0.516 0.004
P 0.507 0.024 0.285
Ca has 6 P at 2.93–3.06 Å; Sm has 6 Po/P at 2.78–3.38 Å.
By those neighbours, the Ca polyhedra share edges with one another and form sheets; the Sm polyhedra share corners, edges and faces with one another and form sheets. All the bonds between cations and anions together form a three-dimensional network.

A calculation below may use another cell or other axes, or relax the structure again.

## Magnetism of CaSm5Po4P3, polymorph S90

These runs look for the magnetic ground state. They fix a Hubbard U, try several fillings of the open shells, and go on to compare spin orders where there are any to compare.

Starting structure, polymorph S90, from a relaxation in r²SCAN+rVV10 that didn't meet its tolerances
atoms  volume (Å³ an atom)
52     31.231

Our DFT code, linear response in r²SCAN+U, polymorph S90, in a first state, with U in = Sm 4.0 eV, cell repeated 1×1×1
Crystal: 52 atoms, lattice volume = 1623.995 Å³
The response gave no U.

Our DFT code, linear response in r²SCAN+U, polymorph S90, in the lowest state of the search below, with U in = Sm 4.0 eV, cell repeated 1×1×1
Crystal: 52 atoms, lattice volume = 1623.995 Å³
The response gave no U.

U by element, polymorph S90. The U used comes from the state before the last search, as the mean over that element's sites, and the last column is how far it moves when recalculated in that search's lowest state
element  U used (eV)  from                           change (eV)
Sm       4.0          not calculated: a trial value  no usable value

Occupation-matrix control in r²SCAN+U, polymorph S90, Sm with 5 electrons: 36 of 37 starts converged (its two orbital bases give 37 distinct high-spin fillings), and the lowest 10 are listed.

start                                           above lowest (eV an ion)  gap (eV)  moments (μB)
↑ yz2 z(x2-y2) xyz x(x2-3y2) y(3x2-y2), ↓ none  0.0000                    0.00      P |m| 0.05 to 0.15 Sm |m| 5.09 to 5.51 Po |m| 0.00 to 0.14
↑ x3 y3 z3 y(z2-x2) xyz, ↓ none                 0.0000                    0.00      P |m| 0.07 to 0.14 Sm |m| 5.09 to 5.51 Po |m| 0.00 to 0.15
↑ x3 y3 y(z2-x2) z(x2-y2) xyz, ↓ none           0.0003                    0.00      P |m| 0.07 to 0.14 Sm |m| 5.08 to 5.51 Po |m| 0.02 to 0.15
↑ x3 y3 z3 y(z2-x2) z(x2-y2), ↓ none            0.0004                    0.00      P |m| 0.07 to 0.15 Sm |m| 5.08 to 5.51 Po |m| 0.01 to 0.15
↑ x3 x(y2-z2) y(z2-x2) z(x2-y2) xyz, ↓ none     0.0006                    0.00      P |m| 0.07 to 0.15 Sm |m| 5.09 to 5.50 Po |m| 0.02 to 0.15
↑ z3 yz2 xyz x(x2-3y2) y(3x2-y2), ↓ none        0.0010                    0.00      P |m| 0.08 to 0.14 Sm |m| 5.09 to 5.51 Po |m| 0.01 to 0.20
↑ x3 y3 z3 z(x2-y2) xyz, ↓ none                 0.0010                    0.00      P |m| 0.08 to 0.14 Sm |m| 5.09 to 5.51 Po |m| 0.01 to 0.15
↑ x3 y3 x(y2-z2) z(x2-y2) xyz, ↓ none           0.0011                    0.00      P |m| 0.07 to 0.14 Sm |m| 5.09 to 5.51 Po |m| 0.02 to 0.15
↑ z3 xz2 yz2 z(x2-y2) x(x2-3y2), ↓ none         0.0012                    0.00      P |m| 0.07 to 0.15 Sm |m| 5.09 to 5.51 Po |m| 0.00 to 0.16
↑ x3 y3 z3 x(y2-z2) y(z2-x2), ↓ none            0.0013                    0.00      P |m| 0.05 to 0.16 Sm |m| 5.08 to 5.51 Po |m| 0.01 to 0.15

The routes to the ground state at that U, polymorph S90. Each is named for its start, which the run is free to leave. The fillings tried have the nominal charge's count of electrons, or one within an electron of it. Where none of them beat the state that the search began with, an element's lowest filling is that state's
route                          E (eV)         gap (eV)  moments (μB)
lowest of all                  -452092.40958  0.0       P |m| 0.05 to 0.15 Sm |m| 5.09 to 5.51 Po |m| 0.00 to 0.14
each element's lowest filling  -452092.38233  0.0       P |m| 0.07 to 0.14 Sm |m| 5.09 to 5.51 Po |m| 0.00 to 0.14
Our code's search              -452090.14909  0.0       P |m| 0.03 to 0.14 Sm |m| 1.00 to 5.51 Po |m| 0.01 to 0.15
U-ramping                      not converged            none

Unlike fillings after relaxation of the cell and atoms in r²SCAN+U+D4, polymorph S90. The spin orders are calculated on filling 2
state      atoms  volume (Å³ an atom)  space group  E (eV)         gap (eV)  moments (μB)
filling 1  52     32.066               P1           -452107.35686  0.0       P |m| 0.07 to 0.16 Sm |m| 3.00 to 5.73 Po |m| 0.07 to 0.12
filling 2  52     33.189               P1           -452107.88224  0.0       P |m| 0.08 to 0.17 Sm |m| 5.09 to 5.88 Po |m| 0.02 to 0.12

The primitive cell to which the supercells and wavevectors below refer, and its spins, polymorph S90
a =   4.2779   0.0025  -0.0039  (Å; length 4.278)
b =  -0.0198  14.6614  -0.4808  (Å; length 14.669)
c =  -0.0491  -5.6578  27.7020  (Å; length 28.274)
element  fractional position   moment (μB)
Sm       0.5048 0.4629 0.4970  +5.86
Sm       0.5118 0.3514 0.2157  +5.56
Sm       0.0097 0.1943 0.0556  +5.09
Sm       0.5048 0.6738 0.8231  +5.11
Sm       0.5080 0.4064 0.3421  +5.36
Sm       0.0034 0.3375 0.6701  +5.75
Sm       0.0106 0.6013 0.2167  +5.60
Sm       0.5099 0.4454 0.0557  +5.09
Sm       0.0059 0.4219 0.8256  +5.11
Sm       0.0088 0.6597 0.3434  +5.42
Sm       0.0089 0.9050 0.4978  +5.88
Sm       0.5119 0.8512 0.2168  +5.54
Sm       0.0105 0.6943 0.0558  +5.10
Sm       0.5054 0.1765 0.8302  +5.09
Sm       0.5137 0.9106 0.3443  +5.33
Sm       0.0080 0.8744 0.6690  +5.87
Sm       0.0137 0.1007 0.2143  +5.60
Sm       0.5091 0.9436 0.0559  +5.10
Sm       0.0070 0.9226 0.8272  +5.09
Sm       0.0118 0.1570 0.3398  +5.25

Collinear spin orders in r²SCAN+U, polymorph S90, with the occupation matrices held (which in tests changed such energies by up to about a third): the lowest 14 of 37, each against parallel spins in its own supercell (rows of the matrix on the primitive cell)
supercell    spins                 above parallel (meV a primitive cell)  gap (eV)
100/010/001  dduduudududduduuduuu  -201.755                               0.00
100/010/001  dduduudududduuuududu  -200.008                               0.00
100/010/001  dduuuudududduduududu  -196.818                               0.00
100/010/001  dduduudududduduududu  -196.785                               0.00
100/010/001  dduduuduuudduduududu  -194.652                               0.00
100/010/001  dduduudududduuuddudu  -186.599                               0.00
100/010/001  dduuuuduuudduduududu  -185.992                               0.00
100/010/001  dudddudduuuuudduuuud  -159.537                               0.00
100/010/001  uuddduuuddduuuduuddu  -151.496                               0.00
100/010/001  dduuduudududdduududu  -151.375                               0.00
100/010/001  ddduududuududddduuud  -149.192                               0.00
100/010/001  ddduuuduuddduddududu  -148.778                               0.00
100/010/001  dduuuddududdududdudd  -147.569                               0.00
100/010/001  duudduddduduuududduu  -141.459                               0.00

The order that is called the lowest from here on, polymorph S90
dduduudududduduuduuu in 100/010/001

The lowest order after its own relaxation in r²SCAN+U+D4, polymorph S90
state         atoms  volume (Å³ an atom)  space group  E (eV)         gap (eV)  moments (μB)
lowest order  52     33.192               P1           -452108.07149  0.0       Sm |m| 5.11 to 5.90

The calculations on polymorph S90 stopped here
The hybrid's relaxation didn't end.

### Limits

An order is the lowest only among the collinear ones that were tried, and on the one state of the open shells that they started from. Any temperature is for classical spins with fitted couplings. For an open f shell that isn't half filled, those leave out the shell's large anisotropy, and the temperature is no prediction.

## Powder patterns and thermal motion of polymorph S90

DFT here is VASP in r²SCAN+rVV10.

The potential here is PET-MAD (pet-mad-s v1.6.0), an open one that learned r²SCAN and covers these elements. It has no spin–orbit coupling, and no bar covers that. Po is given a mass of 208.98, and the heat and damage of radioactive decay are left out.

A powder pattern is how a laboratory would recognise the phase. The lines' places follow from the cell by Bragg's law, λ = 2d sin θ, and their strengths from the structure factor F = Σ f·exp(−2π² g·U·g)·exp(2πi g·r), summed over the atoms. Here g is the reciprocal vector of length 1/d, r an atom's place, U its tensor of mean square displacements, and f its scattering strength. For X-rays f starts at the atomic number and falls with sin θ/λ, and for neutrons it's a fixed length, which doesn't grow with the atomic number. Both come from standard tables for neutral, natural atoms. The wavelength is set to λ = 1.5406 Å (copper Kα₁) throughout.

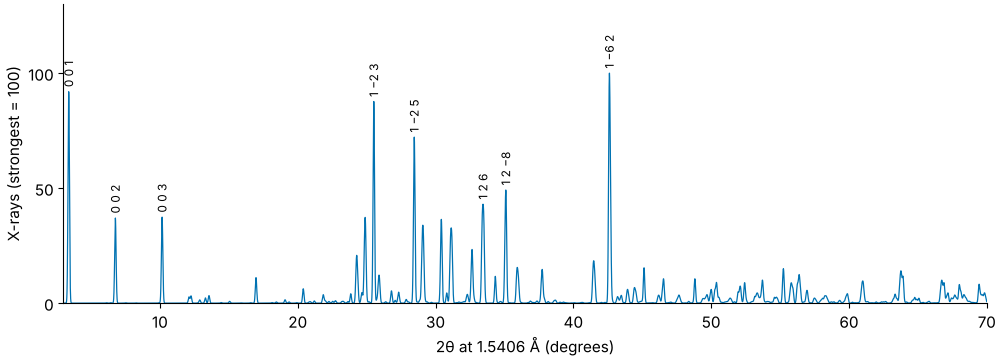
The calculated powder pattern of S90, for X-rays. Lines are given a full width of 0.12°, and some strong peaks are labelled, in the conventional cell of S90, by the reflection that adds the most at their top.

### Polymorph S90

DFT's static cell, in P1, has a = 4.242, b = 14.672 and c = 26.535 Å, with α = 100.4°, β = 90.0° and γ = 90.1°. No thermal expansion could be calculated for it, so that cell is used, and a warm sample's lines would shift.

Its harmonic phonons in PET-MAD aren't all real as interpolated, so no thermal factors are applied, and the lines at high angles are too strong.

#### The strongest X-ray line, worked through

For 0 0 1, d = 26.0967 Å, so 2θ = 3.38° and sin θ/λ = 0.0192 per Å. Each element's sum is over its atoms in the calculated cell of 52, and holds their phases.

| Element | f (electrons) | Sum, real part | Imaginary part |
| --- | --- | --- | --- |
| P | 14.92 | 5.888 | 1.121 |
| Ca | 19.85 | 3.667 | −1.599 |
| Sm | 61.75 | 0.517 | 2.988 |
| Po | 83.77 | −5.018 | −1.167 |

Adding f times each sum gives |F| = 238.8 electrons. The line's strength is |F|² times the number of equivalent reflections, 2, times the Lorentz and polarisation factor (1 + cos²2θ)/(sin²θ·cos θ) = 2292.5.

#### Lines

From 2θ = 3.1° to 70°, 210 distinct reflections reach 1% of the strongest for X-rays. These are the 150 strongest. Reflections that overlap are listed apart.

| h k l | d (Å) | 2θ (°) | Equivalents | X-ray F (electrons) | X-ray strength (strongest = 100) |
| --- | --- | --- | --- | --- | --- |
| 0 0 1 | 26.0967 | 3.38 | 2 | 238.8 | 100.0 |
| 0 0 2 | 13.0483 | 6.77 | 2 | 303.6 | 40.2 |
| 0 0 3 | 8.6989 | 10.16 | 2 | 459.2 | 40.6 |
| 0 2 −1 | 7.3016 | 12.11 | 2 | 146.9 | 2.9 |
| 0 2 0 | 7.2145 | 12.26 | 2 | 160.5 | 3.4 |
| 0 2 1 | 6.6512 | 13.30 | 2 | 148.7 | 2.5 |
| 0 0 4 | 6.5242 | 13.56 | 2 | 182.5 | 3.6 |
| 0 0 5 | 5.2193 | 16.97 | 2 | 420.4 | 12.0 |
| 0 0 6 | 4.3494 | 20.40 | 2 | 382.6 | 6.8 |
| 0 2 −6 | 4.0646 | 21.85 | 2 | 261.3 | 2.8 |
| 0 0 7 | 3.7281 | 23.85 | 2 | 363.1 | 4.4 |
| 1 −2 1 | 3.6705 | 24.23 | 2 | 398.5 | 5.2 |
| 1 2 −1 | 3.6647 | 24.27 | 2 | 406.8 | 5.4 |
| 0 4 −1 | 3.6644 | 24.27 | 2 | 468.4 | 7.1 |
| 1 −2 0 | 3.6598 | 24.30 | 2 | 380.7 | 4.7 |
| 1 2 0 | 3.6531 | 24.35 | 2 | 377.8 | 4.6 |
| 0 4 −2 | 3.6508 | 24.36 | 2 | 337.0 | 3.7 |
| 0 2 −7 | 3.5876 | 24.80 | 2 | 289.3 | 2.6 |
| −1 2 1 | 3.5799 | 24.85 | 2 | 759.3 | 17.8 |
| 1 2 1 | 3.5726 | 24.90 | 2 | 749.7 | 17.3 |
| 0 4 −3 | 3.5686 | 24.93 | 2 | 661.1 | 13.4 |
| 0 4 1 | 3.4886 | 25.51 | 2 | 1046.5 | 32.0 |
| 1 −2 3 | 3.4886 | 25.51 | 2 | 1064.0 | 33.0 |
| 1 2 −3 | 3.4855 | 25.54 | 2 | 1056.0 | 32.5 |
| −1 2 2 | 3.4434 | 25.85 | 2 | 477.1 | 6.5 |
| 1 2 2 | 3.4360 | 25.91 | 2 | 469.0 | 6.2 |
| 0 4 −4 | 3.4309 | 25.95 | 2 | 404.1 | 4.6 |
| 0 4 2 | 3.3256 | 26.79 | 2 | 306.3 | 2.5 |
| 1 2 −4 | 3.3214 | 26.82 | 2 | 265.9 | 1.9 |
| 0 0 8 | 3.2621 | 27.32 | 2 | 362.5 | 3.3 |
| 0 4 3 | 3.1371 | 28.43 | 2 | 1057.7 | 26.0 |
| 1 −2 5 | 3.1333 | 28.46 | 2 | 1111.3 | 28.6 |
| 1 2 −5 | 3.1324 | 28.47 | 2 | 1112.1 | 28.6 |
| −1 2 4 | 3.0749 | 29.02 | 2 | 920.9 | 18.8 |
| 1 2 4 | 3.0684 | 29.08 | 2 | 920.9 | 18.8 |
| 0 4 −6 | 3.0625 | 29.14 | 2 | 893.0 | 17.6 |
| 0 4 4 | 2.9394 | 30.38 | 2 | 857.8 | 14.8 |
| 1 −2 6 | 2.9348 | 30.43 | 2 | 853.1 | 14.6 |
| 1 2 −6 | 2.9345 | 30.44 | 2 | 851.3 | 14.5 |
| 0 0 9 | 2.8996 | 30.81 | 2 | 461.0 | 4.2 |
| −1 2 5 | 2.8762 | 31.07 | 2 | 975.3 | 18.2 |
| 1 2 5 | 2.8704 | 31.13 | 2 | 974.2 | 18.1 |
| 0 4 −7 | 2.8646 | 31.20 | 2 | 1024.8 | 20.0 |
| 0 4 5 | 2.7441 | 32.61 | 2 | 780.1 | 10.5 |
| 1 2 −7 | 2.7393 | 32.66 | 2 | 730.2 | 9.2 |
| 1 −2 7 | 2.7390 | 32.67 | 2 | 729.0 | 9.1 |
| −1 2 6 | 2.6828 | 33.37 | 2 | 1234.2 | 25.0 |
| 1 2 6 | 2.6777 | 33.44 | 2 | 1232.4 | 24.9 |
| 0 4 −8 | 2.6722 | 33.51 | 2 | 1320.5 | 28.4 |
| 0 0 10 | 2.6097 | 34.34 | 2 | 894.3 | 12.4 |
| 0 4 6 | 2.5582 | 35.05 | 2 | 1246.4 | 22.9 |
| 1 2 −8 | 2.5537 | 35.11 | 2 | 1196.3 | 21.1 |
| 1 −2 8 | 2.5531 | 35.12 | 2 | 1198.8 | 21.1 |
| −1 2 7 | 2.5006 | 35.88 | 2 | 839.0 | 9.9 |
| 1 2 7 | 2.4961 | 35.95 | 2 | 830.8 | 9.6 |
| 0 4 −9 | 2.4910 | 36.03 | 2 | 747.6 | 7.8 |
| 0 4 7 | 2.3855 | 37.68 | 2 | 740.6 | 6.9 |
| 1 2 −9 | 2.3812 | 37.75 | 2 | 726.7 | 6.6 |
| 1 −2 9 | 2.3804 | 37.76 | 2 | 719.9 | 6.5 |
| 0 0 11 | 2.3724 | 37.89 | 2 | 402.0 | 2.0 |
| −1 2 9 | 2.1785 | 41.42 | 2 | 973.9 | 9.7 |
| 1 2 9 | 2.1750 | 41.48 | 2 | 983.1 | 9.8 |
| 0 0 12 | 2.1747 | 41.49 | 2 | 615.1 | 3.8 |
| 0 4 −11 | 2.1709 | 41.57 | 2 | 940.6 | 9.0 |
| 2 0 0 | 2.1208 | 42.60 | 2 | 2220.7 | 47.3 |
| 1 −6 2 | 2.1202 | 42.61 | 2 | 2189.4 | 46.0 |
| 1 6 −2 | 2.1167 | 42.68 | 2 | 2177.6 | 45.3 |
| −1 2 10 | 2.0390 | 44.39 | 2 | 690.9 | 4.2 |
| 1 2 10 | 2.0361 | 44.46 | 2 | 681.6 | 4.0 |
| 0 4 −12 | 2.0323 | 44.55 | 2 | 668.7 | 3.9 |
| 0 0 13 | 2.0074 | 45.13 | 2 | 1401.4 | 16.5 |
| 0 4 10 | 1.9530 | 46.46 | 2 | 744.7 | 4.4 |
| 1 2 −12 | 1.9498 | 46.54 | 2 | 824.4 | 5.3 |
| 1 −2 12 | 1.9489 | 46.56 | 2 | 831.3 | 5.4 |
| 0 0 14 | 1.8640 | 48.82 | 2 | 1258.6 | 11.2 |
| 2 −4 3 | 1.8244 | 49.95 | 2 | 557.1 | 2.1 |
| 0 8 −1 | 1.8222 | 50.02 | 2 | 684.2 | 3.1 |
| 2 4 −3 | 1.8218 | 50.02 | 2 | 558.8 | 2.1 |
| −2 4 1 | 1.8139 | 50.26 | 2 | 900.1 | 5.3 |
| 2 4 1 | 1.8104 | 50.36 | 2 | 896.8 | 5.3 |
| 0 8 −5 | 1.8088 | 50.41 | 2 | 874.9 | 5.0 |
| −2 4 3 | 1.7588 | 51.95 | 2 | 898.0 | 4.9 |
| 2 4 3 | 1.7551 | 52.07 | 2 | 891.4 | 4.8 |
| 0 8 −7 | 1.7528 | 52.14 | 2 | 953.0 | 5.5 |
| 0 8 2 | 1.7443 | 52.41 | 2 | 764.5 | 3.5 |
| 2 −4 6 | 1.7443 | 52.41 | 2 | 779.1 | 3.6 |
| 2 4 −6 | 1.7427 | 52.46 | 2 | 759.2 | 3.4 |
| −2 4 4 | 1.7217 | 53.15 | 2 | 711.0 | 2.9 |
| 2 4 4 | 1.7180 | 53.28 | 2 | 726.7 | 3.1 |
| 0 8 −8 | 1.7155 | 53.36 | 2 | 747.2 | 3.2 |
| 0 8 3 | 1.7057 | 53.69 | 2 | 742.9 | 3.1 |
| 2 −4 7 | 1.7051 | 53.71 | 2 | 887.1 | 4.5 |
| 2 4 −7 | 1.7039 | 53.76 | 2 | 871.0 | 4.3 |
| −2 4 5 | 1.6798 | 54.59 | 2 | 680.9 | 2.5 |
| 2 4 5 | 1.6762 | 54.72 | 2 | 658.8 | 2.4 |
| 0 8 4 | 1.6628 | 55.19 | 2 | 956.5 | 4.9 |
| 2 −4 8 | 1.6616 | 55.24 | 2 | 1157.1 | 7.1 |
| 2 4 −8 | 1.6607 | 55.27 | 2 | 1140.2 | 6.9 |
| −1 6 8 | 1.6483 | 55.72 | 2 | 816.1 | 3.5 |
| 2 0 −10 | 1.6468 | 55.78 | 2 | 778.6 | 3.2 |
| 1 6 8 | 1.6457 | 55.82 | 2 | 821.9 | 3.5 |
| 2 0 10 | 1.6449 | 55.85 | 2 | 778.3 | 3.1 |
| 1 −6 12 | 1.6428 | 55.92 | 2 | 760.1 | 3.0 |
| 1 6 −12 | 1.6421 | 55.95 | 2 | 767.0 | 3.0 |
| −2 4 6 | 1.6345 | 56.24 | 2 | 1096.4 | 6.1 |
| 0 4 13 | 1.6329 | 56.29 | 2 | 838.6 | 3.6 |
| 2 4 6 | 1.6309 | 56.37 | 2 | 1081.7 | 5.9 |
| 1 2 −15 | 1.6305 | 56.38 | 2 | 800.6 | 3.3 |
| 1 −2 15 | 1.6297 | 56.41 | 2 | 793.5 | 3.2 |
| 0 8 −10 | 1.6280 | 56.48 | 2 | 957.4 | 4.6 |
| 0 8 5 | 1.6167 | 56.91 | 2 | 825.2 | 3.4 |
| 2 −4 9 | 1.6151 | 56.97 | 2 | 639.4 | 2.0 |
| 2 4 −9 | 1.6145 | 57.00 | 2 | 666.7 | 2.2 |
| −2 4 7 | 1.5867 | 58.09 | 2 | 657.6 | 2.1 |
| 2 4 7 | 1.5833 | 58.23 | 2 | 631.1 | 1.9 |
| 0 4 14 | 1.5458 | 59.78 | 2 | 701.6 | 2.2 |
| 1 2 −16 | 1.5436 | 59.87 | 2 | 703.9 | 2.2 |
| 1 −2 16 | 1.5428 | 59.91 | 2 | 708.6 | 2.2 |
| 0 8 7 | 1.5193 | 60.93 | 2 | 865.2 | 3.2 |
| 2 −4 11 | 1.5171 | 61.03 | 2 | 832.6 | 2.9 |
| 2 4 −11 | 1.5169 | 61.04 | 2 | 817.1 | 2.8 |
| −1 6 11 | 1.4602 | 63.68 | 2 | 1227.7 | 5.8 |
| 2 0 −13 | 1.4588 | 63.75 | 2 | 1250.2 | 6.0 |
| 1 6 11 | 1.4582 | 63.78 | 2 | 1214.0 | 5.7 |
| 2 0 13 | 1.4570 | 63.83 | 2 | 1240.2 | 5.9 |
| 1 −6 15 | 1.4552 | 63.92 | 2 | 1216.6 | 5.7 |
| 1 6 −15 | 1.4550 | 63.93 | 2 | 1212.0 | 5.6 |
| 0 8 −14 | 1.4323 | 65.07 | 2 | 777.0 | 2.2 |
| −1 6 12 | 1.4023 | 66.64 | 2 | 1083.9 | 4.1 |
| 2 0 −14 | 1.4009 | 66.71 | 2 | 1123.4 | 4.4 |
| 1 6 12 | 1.4005 | 66.74 | 2 | 1075.0 | 4.0 |
| 2 0 14 | 1.3993 | 66.80 | 2 | 1123.0 | 4.4 |
| 1 −6 16 | 1.3976 | 66.89 | 2 | 1123.1 | 4.4 |
| 1 6 −16 | 1.3974 | 66.90 | 2 | 1115.5 | 4.3 |
| 0 4 16 | 1.3944 | 67.07 | 2 | 836.6 | 2.4 |
| 1 2 −18 | 1.3926 | 67.17 | 2 | 838.0 | 2.4 |
| 1 −2 18 | 1.3919 | 67.20 | 2 | 837.0 | 2.4 |
| 3 −2 3 | 1.3779 | 67.98 | 2 | 828.8 | 2.3 |
| 1 −10 1 | 1.3774 | 68.01 | 2 | 756.5 | 1.9 |
| 2 −8 5 | 1.3774 | 68.01 | 2 | 800.0 | 2.2 |
| 3 2 −3 | 1.3773 | 68.01 | 2 | 810.5 | 2.2 |
| 1 10 −1 | 1.3757 | 68.10 | 2 | 747.8 | 1.9 |
| 2 8 −5 | 1.3751 | 68.14 | 2 | 775.9 | 2.0 |
| −1 2 17 | 1.3719 | 68.32 | 2 | 806.8 | 2.2 |
| 1 2 17 | 1.3706 | 68.39 | 2 | 800.6 | 2.1 |
| 0 4 −19 | 1.3687 | 68.50 | 2 | 778.9 | 2.0 |
| 3 −2 5 | 1.3527 | 69.42 | 2 | 845.1 | 2.3 |
| 3 2 −5 | 1.3525 | 69.44 | 2 | 846.5 | 2.3 |
| 2 −8 7 | 1.3521 | 69.46 | 2 | 861.1 | 2.4 |
| 2 8 −7 | 1.3501 | 69.58 | 2 | 852.1 | 2.3 |

### Limits

Texture, absorption, anomalous scattering and diffuse scattering are left out. The peaks' angles have no error bar, since PET-MAD's relaxed structure is too far from DFT's for their lines to be compared. No thermal factors or expansion could be calculated for S90, since too many of its interpolated phonons in PET-MAD are imaginary. Neutrons are strongly absorbed by natural Sm, and that absorption is left out. No neutron scattering length is tabulated for Po in pymatgen, so there is no neutron pattern.
